# Simulated properties of Cs16ScGaFeCoH28, polymorph S217

The nominal charges in Cs16ScGaFeCoH28 are Cs +1, Sc +3, Ga +3, Fe +3, Co +3 and H -1. A structure search gave the polymorphs and their orderings their names. “The learned potential” is the interatomic potential of that search. These logs supplement a report on the compound, whose other calculations supply the inputs that aren't derived here.

S217, an ordered state, as relaxed in r²SCAN+rVV10 with no U, in fractional coordinates:
P1; a 10.888, b 11.011, c 11.424, α 118.5, β 97.1, γ 111.2
Cs 0.340 0.936 0.531
Cs 0.355 0.285 0.910
Cs 0.635 0.840 0.226
Cs 0.672 0.249 0.500
Cs 0.083 0.347 0.678
Cs 0.202 0.635 0.109
Cs 0.928 0.938 0.574
Cs 0.808 0.304 0.883
Cs 0.987 0.582 0.504
Cs 0.723 0.620 0.905
Cs 0.008 0.912 0.896
Cs 0.113 0.313 0.225
Cs 0.591 0.388 0.246
Cs 0.557 0.765 0.604
Cs 0.392 0.377 0.579
Cs 0.309 0.809 0.884
Sc 0.055 0.948 0.283
Ga 0.700 0.050 0.019
Fe 0.295 0.049 0.224
Co 0.905 0.662 0.229
H 0.955 0.550 0.771
H 0.148 0.889 0.117
H 0.387 0.564 0.899
H 0.968 0.088 0.384
H 0.928 0.938 0.134
H 0.161 0.082 0.505
H 0.960 0.687 0.119
H 0.069 0.250 0.897
H 0.861 0.789 0.264
H 0.185 0.922 0.722
H 0.053 0.789 0.347
H 0.755 0.535 0.114
H 0.754 0.165 0.188
H 0.944 0.529 0.199
H 0.592 0.085 0.947
H 0.848 0.641 0.336
H 0.617 0.869 0.962
H 0.683 0.016 0.554
H 0.414 0.575 0.268
H 0.720 0.600 0.593
H 0.433 0.208 0.330
H 0.825 0.078 0.960
H 0.204 0.136 0.283
H 0.540 0.274 0.723
H 0.276 0.000 0.334
H 0.309 0.102 0.114
H 0.253 0.567 0.560
H 0.403 0.980 0.199
Cs has 4 to 9 H at 2.74–3.49 Å (uncounted ones from 3.34); Sc has 9 H at 2.00–2.25 Å; Ga has 4 H at 1.59–1.61 Å; Fe has 6 H at 1.56–1.62 Å; Co has 6 H at 1.51–1.57 Å.
By those neighbours, the Cs polyhedra share corners, edges and faces with one another and form a three-dimensional network; no two Sc share an anion; no two Ga share an anion; no two Fe share an anion; no two Co share an anion. All the bonds between cations and anions together form a three-dimensional network.

A calculation below may use another cell or other axes, or relax the structure again.

## Powder patterns and thermal motion of polymorph S217

DFT here is VASP in r²SCAN+rVV10.

The phonons here are calculated in the learned interatomic potential that was used for the structure search.

A powder pattern is how a laboratory would recognise the phase. The lines' places follow from the cell by Bragg's law, λ = 2d sin θ, and their strengths from the structure factor F = Σ f·exp(−2π² g·U·g)·exp(2πi g·r), summed over the atoms. Here g is the reciprocal vector of length 1/d, r an atom's place, U its tensor of mean square displacements, and f its scattering strength. For X-rays f starts at the atomic number and falls with sin θ/λ, and for neutrons it's a fixed length, which doesn't grow with the atomic number. Both come from standard tables for neutral, natural atoms. The wavelength is set to λ = 1.5406 Å (copper Kα₁) throughout.

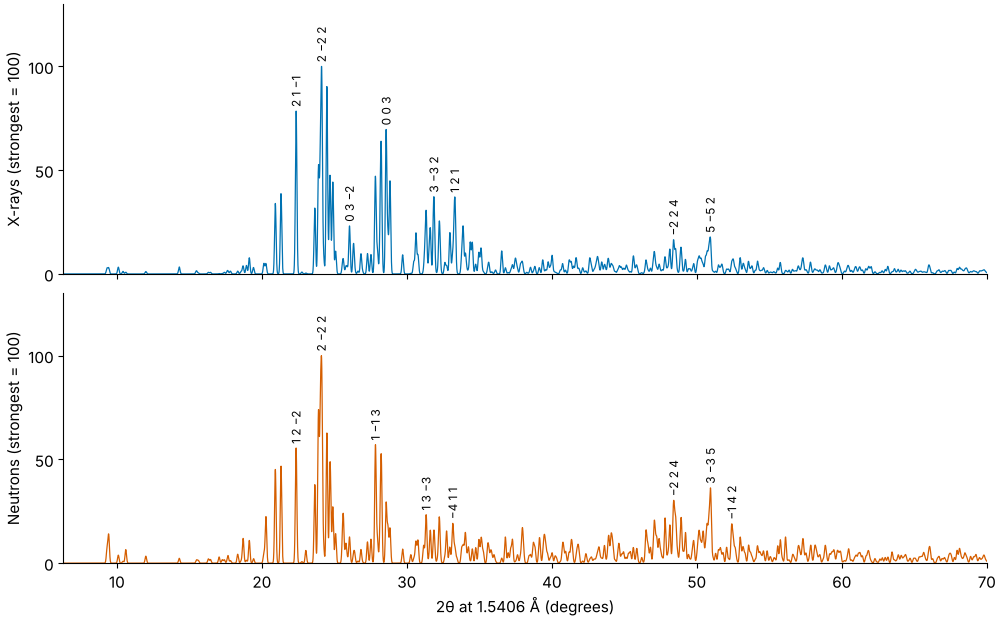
The calculated powder pattern of S217, for X-rays (top) and neutrons (bottom). Lines are given a full width of 0.12°, and some strong peaks are labelled, in the conventional cell of S217, by the reflection that adds the most at their top.

### Polymorph S217

DFT's static cell, in P1, has a = 10.888, b = 11.011 and c = 11.424 Å, with α = 118.5°, β = 97.1° and γ = 111.2°. No thermal expansion could be calculated for it, so that cell is used, and a warm sample's lines would shift.

#### Thermal motion

An atom of mass m has U = Σ E·e·e*/(m·ω²), averaged over the mesh's wave vectors and summed over the branches, where E is a mode's energy with its zero-point part and e the atom's part of its eigenvector. These come from the learned potential's harmonic phonons, on a mesh of 6×8×6. A finite mesh misses a little of the longest waves' motion. At 300 K the distinct sites have the following, in Å², with B = 8π²U for the mean.

| Element and Wyckoff letter | x | y | z | Least U | Middle | Greatest | Mean U | B |
| --- | --- | --- | --- | --- | --- | --- | --- | --- |
| H a | 0.9548 | 0.5500 | 0.7712 | 0.0450 | 0.0696 | 0.0773 | 0.0640 | 5.05 |
| H a | 0.1479 | 0.8893 | 0.1167 | 0.0289 | 0.0414 | 0.0581 | 0.0428 | 3.38 |
| H a | 0.3872 | 0.5638 | 0.8987 | 0.0525 | 0.0592 | 0.0746 | 0.0621 | 4.91 |
| H a | 0.9676 | 0.0879 | 0.3838 | 0.0376 | 0.0482 | 0.1299 | 0.0719 | 5.68 |
| H a | 0.9275 | 0.9382 | 0.1337 | 0.0326 | 0.0512 | 0.0614 | 0.0484 | 3.82 |
| H a | 0.1610 | 0.0816 | 0.5050 | 0.0372 | 0.0400 | 0.0486 | 0.0419 | 3.31 |
| H a | 0.9604 | 0.6872 | 0.1189 | 0.0280 | 0.0426 | 0.0508 | 0.0405 | 3.19 |
| H a | 0.0686 | 0.2501 | 0.8967 | 0.0479 | 0.0607 | 0.0979 | 0.0689 | 5.44 |
| H a | 0.8608 | 0.7895 | 0.2643 | 0.0324 | 0.0421 | 0.0595 | 0.0447 | 3.53 |
| H a | 0.1853 | 0.9218 | 0.7224 | 0.0414 | 0.0580 | 0.0645 | 0.0546 | 4.31 |
| H a | 0.0532 | 0.7889 | 0.3470 | 0.0271 | 0.0416 | 0.0628 | 0.0438 | 3.46 |
| H a | 0.7553 | 0.5352 | 0.1141 | 0.0281 | 0.0421 | 0.0853 | 0.0518 | 4.09 |
| H a | 0.7541 | 0.1648 | 0.1881 | 0.0861 | 0.1475 | 0.1575 | 0.1304 | 10.30 |
| H a | 0.9443 | 0.5294 | 0.1990 | 0.0368 | 0.0505 | 0.0778 | 0.0550 | 4.34 |
| H a | 0.5917 | 0.0852 | 0.9473 | 0.0461 | 0.0574 | 0.2333 | 0.1123 | 8.86 |
| H a | 0.8477 | 0.6412 | 0.3362 | 0.0268 | 0.0415 | 0.0784 | 0.0489 | 3.86 |
| H a | 0.6166 | 0.8694 | 0.9624 | 0.0529 | 0.0768 | 0.2421 | 0.1239 | 9.79 |
| H a | 0.6831 | 0.0161 | 0.5544 | 0.0458 | 0.0552 | 0.0996 | 0.0668 | 5.28 |
| H a | 0.4139 | 0.5746 | 0.2683 | 0.0648 | 0.0726 | 0.1350 | 0.0908 | 7.17 |
| H a | 0.7198 | 0.5996 | 0.5932 | 0.0501 | 0.0719 | 0.0862 | 0.0694 | 5.48 |
| H a | 0.4329 | 0.2082 | 0.3298 | 0.0272 | 0.0407 | 0.1023 | 0.0567 | 4.48 |
| H a | 0.8253 | 0.0776 | 0.9603 | 0.0489 | 0.0694 | 0.2474 | 0.1219 | 9.62 |
| H a | 0.2039 | 0.1363 | 0.2831 | 0.0346 | 0.0460 | 0.0623 | 0.0476 | 3.76 |
| H a | 0.5402 | 0.2736 | 0.7233 | 0.0415 | 0.0512 | 0.0594 | 0.0507 | 4.00 |
| H a | 0.2756 | 0.0004 | 0.3335 | 0.0277 | 0.0458 | 0.0708 | 0.0481 | 3.80 |
| H a | 0.3086 | 0.1022 | 0.1142 | 0.0295 | 0.0437 | 0.0930 | 0.0554 | 4.38 |
| H a | 0.2526 | 0.5667 | 0.5596 | 0.0458 | 0.0557 | 0.0939 | 0.0652 | 5.14 |
| H a | 0.4034 | 0.9801 | 0.1986 | 0.0399 | 0.0537 | 0.0900 | 0.0612 | 4.83 |
| Sc a | 0.0554 | 0.9477 | 0.2828 | 0.0166 | 0.0194 | 0.0247 | 0.0203 | 1.60 |
| Fe a | 0.2948 | 0.0492 | 0.2241 | 0.0177 | 0.0186 | 0.0390 | 0.0251 | 1.98 |
| Co a | 0.9048 | 0.6622 | 0.2291 | 0.0175 | 0.0188 | 0.0321 | 0.0228 | 1.80 |
| Ga a | 0.7000 | 0.0499 | 0.0189 | 0.0322 | 0.0376 | 0.1442 | 0.0713 | 5.63 |
| Cs a | 0.3397 | 0.9362 | 0.5312 | 0.0269 | 0.0360 | 0.0390 | 0.0340 | 2.68 |
| Cs a | 0.3553 | 0.2850 | 0.9096 | 0.0405 | 0.0458 | 0.0473 | 0.0445 | 3.52 |
| Cs a | 0.6348 | 0.8402 | 0.2257 | 0.0354 | 0.0410 | 0.0792 | 0.0519 | 4.09 |
| Cs a | 0.6722 | 0.2486 | 0.5001 | 0.0333 | 0.0385 | 0.0483 | 0.0401 | 3.16 |
| Cs a | 0.0829 | 0.3471 | 0.6776 | 0.0273 | 0.0403 | 0.0578 | 0.0418 | 3.30 |
| Cs a | 0.2018 | 0.6352 | 0.1093 | 0.0289 | 0.0370 | 0.0512 | 0.0390 | 3.08 |
| Cs a | 0.9282 | 0.9378 | 0.5744 | 0.0254 | 0.0380 | 0.0405 | 0.0346 | 2.73 |
| Cs a | 0.8080 | 0.3040 | 0.8829 | 0.0280 | 0.0319 | 0.0441 | 0.0347 | 2.74 |
| Cs a | 0.9872 | 0.5822 | 0.5043 | 0.0309 | 0.0371 | 0.0497 | 0.0392 | 3.10 |
| Cs a | 0.7232 | 0.6200 | 0.9052 | 0.0239 | 0.0399 | 0.0625 | 0.0421 | 3.32 |
| Cs a | 0.0079 | 0.9121 | 0.8962 | 0.0255 | 0.0422 | 0.0759 | 0.0479 | 3.78 |
| Cs a | 0.1130 | 0.3133 | 0.2253 | 0.0445 | 0.0488 | 0.1111 | 0.0681 | 5.38 |
| Cs a | 0.5913 | 0.3879 | 0.2455 | 0.0222 | 0.0368 | 0.1200 | 0.0597 | 4.71 |
| Cs a | 0.5570 | 0.7648 | 0.6043 | 0.0310 | 0.0427 | 0.2306 | 0.1014 | 8.01 |
| Cs a | 0.3918 | 0.3772 | 0.5794 | 0.0306 | 0.0338 | 0.0399 | 0.0348 | 2.75 |
| Cs a | 0.3089 | 0.8088 | 0.8836 | 0.0274 | 0.0372 | 0.0491 | 0.0379 | 2.99 |

| T (K) | Mean U of H | Mean U of Sc | Mean U of Fe | Mean U of Co | Mean U of Ga | Mean U of Cs |
| --- | --- | --- | --- | --- | --- | --- |
| 0 | 0.0281 | 0.0026 | 0.0028 | 0.0026 | 0.0047 | 0.0031 |
| 100 | 0.0375 | 0.0074 | 0.0089 | 0.0081 | 0.0243 | 0.0159 |
| 200 | 0.0507 | 0.0137 | 0.0169 | 0.0154 | 0.0477 | 0.0314 |
| 300 | 0.0657 | 0.0203 | 0.0251 | 0.0228 | 0.0713 | 0.0470 |
| 400 | 0.0819 | 0.0268 | 0.0333 | 0.0303 | 0.0950 | 0.0626 |
| 600 | 0.1159 | 0.0401 | 0.0498 | 0.0453 | 0.1424 | 0.0938 |
| 900 | 0.1689 | 0.0600 | 0.0746 | 0.0679 | 0.2135 | 0.1407 |

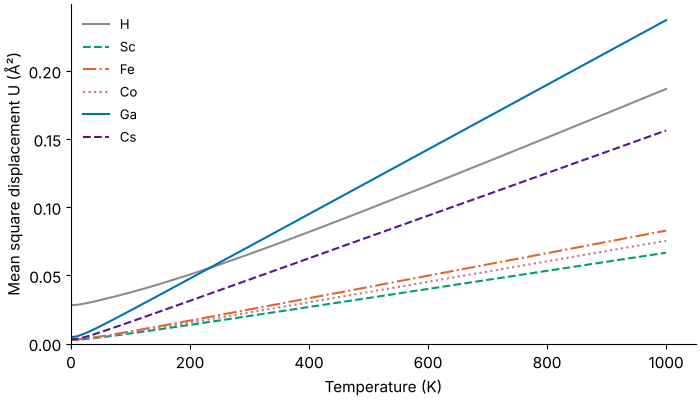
The harmonic mean square displacement along one direction in S217, averaged over directions and over each element's atoms. What remains at 0 K is zero-point motion.

#### The strongest X-ray line, worked through

For 2 −2 2, d = 3.6854 Å, so 2θ = 24.13° and sin θ/λ = 0.1357 per Å. Each element's sum is over its atoms in the calculated cell of 48, and holds their phases and thermal factors.

| Element | f (electrons) | Sum, real part | Imaginary part |
| --- | --- | --- | --- |
| H | 0.76 | −4.352 | 4.175 |
| Sc | 17.11 | 0.188 | −0.952 |
| Fe | 22.35 | 0.892 | −0.357 |
| Co | 23.42 | 0.904 | −0.335 |
| Ga | 27.32 | −0.488 | 0.789 |
| Cs | 48.26 | 8.325 | −3.895 |

Adding f times each sum gives |F| = 471.8 electrons. The line's strength is |F|² times the number of equivalent reflections, 2, times the Lorentz and polarisation factor (1 + cos²2θ)/(sin²θ·cos θ) = 42.9. Neutrons have the same form without the factor 1 + cos²2θ.

#### Lines

From 2θ = 3.1° to 70°, 588 distinct reflections reach 1% of the strongest for X-rays or for neutrons. These are the 150 strongest. Reflections that overlap are listed apart.

| h k l | d (Å) | 2θ (°) | Equivalents | X-ray F (electrons) | X-ray strength (strongest = 100) | Neutron F (fm) | Neutron strength (strongest = 100) |
| --- | --- | --- | --- | --- | --- | --- | --- |
| 0 0 1 | 9.3651 | 9.44 | 2 | 32.6 | 3.3 | 13.8 | 16.8 |
| 1 0 −1 | 8.3273 | 10.62 | 2 | 19.9 | 1.0 | 10.9 | 8.2 |
| 0 2 −2 | 4.7430 | 18.69 | 2 | 63.6 | 3.1 | 19.2 | 8.4 |
| 2 0 0 | 4.7347 | 18.73 | 2 | 45.7 | 1.6 | 18.1 | 7.4 |
| 1 −1 2 | 4.6346 | 19.13 | 2 | 111.1 | 9.0 | 25.2 | 13.8 |
| 2 −2 1 | 4.4051 | 20.14 | 2 | 93.8 | 5.8 | 17.8 | 6.2 |
| 2 −2 0 | 4.3750 | 20.28 | 2 | 93.8 | 5.7 | 38.1 | 28.1 |
| 0 2 0 | 4.2409 | 20.93 | 2 | 254.5 | 39.1 | 55.8 | 56.9 |
| 2 0 −2 | 4.1636 | 21.32 | 2 | 277.1 | 44.6 | 57.9 | 59.0 |
| 1 2 −2 | 3.9740 | 22.35 | 2 | 283.5 | 42.3 | 49.8 | 39.8 |
| 2 1 −1 | 3.9703 | 22.37 | 2 | 308.2 | 49.9 | 44.4 | 31.6 |
| 2 1 −2 | 3.8579 | 23.04 | 2 | 31.5 | 0.5 | 22.6 | 7.7 |
| −1 1 2 | 3.7587 | 23.65 | 2 | 265.3 | 33.0 | 56.9 | 46.6 |
| 2 0 1 | 3.7197 | 23.90 | 2 | 349.2 | 55.9 | 79.1 | 88.3 |
| 1 1 −3 | 3.7090 | 23.97 | 2 | 116.6 | 6.2 | 17.9 | 4.5 |
| 1 0 2 | 3.7005 | 24.03 | 2 | 103.0 | 4.8 | 27.3 | 10.4 |
| 0 2 −3 | 3.6991 | 24.04 | 2 | 330.9 | 49.6 | 71.3 | 70.9 |
| 2 −2 2 | 3.6854 | 24.13 | 2 | 471.8 | 100.0 | 84.9 | 100.0 |
| 0 1 −3 | 3.6773 | 24.18 | 2 | 88.4 | 3.5 | 24.9 | 8.5 |
| −1 2 1 | 3.6657 | 24.26 | 2 | 136.0 | 8.2 | 24.6 | 8.3 |
| −2 2 1 | 3.6331 | 24.48 | 2 | 471.0 | 96.7 | 73.6 | 73.1 |
| −2 1 2 | 3.6279 | 24.52 | 2 | 146.4 | 9.3 | 23.7 | 7.6 |
| 1 −3 2 | 3.6033 | 24.69 | 2 | 306.5 | 40.2 | 46.9 | 29.2 |
| 1 −3 1 | 3.5979 | 24.72 | 2 | 203.4 | 17.7 | 52.6 | 36.6 |
| 3 −1 0 | 3.5738 | 24.89 | 2 | 348.0 | 50.9 | 51.1 | 34.1 |
| −3 1 1 | 3.5469 | 25.09 | 2 | 174.6 | 12.6 | 37.3 | 17.9 |
| 2 1 0 | 3.4817 | 25.56 | 2 | 100.2 | 4.0 | 29.7 | 11.0 |
| 2 −3 1 | 3.4739 | 25.62 | 2 | 123.3 | 6.0 | 43.8 | 23.7 |
| 3 −2 0 | 3.4499 | 25.80 | 2 | 78.2 | 2.4 | 26.1 | 8.3 |
| 0 3 −2 | 3.4184 | 26.05 | 2 | 263.8 | 26.6 | 36.4 | 15.9 |
| 3 0 −1 | 3.3831 | 26.32 | 2 | 208.9 | 16.3 | 20.9 | 5.1 |
| 1 2 0 | 3.3198 | 26.83 | 2 | 175.2 | 11.0 | 23.5 | 6.2 |
| 2 1 −3 | 3.2661 | 27.28 | 2 | 168.5 | 9.8 | 33.6 | 12.4 |
| 0 2 1 | 3.2379 | 27.53 | 2 | 178.0 | 10.8 | 36.8 | 14.6 |
| 3 0 −2 | 3.2079 | 27.79 | 2 | 148.1 | 7.3 | 18.4 | 3.6 |
| 1 −1 3 | 3.2024 | 27.84 | 2 | 382.9 | 48.7 | 80.0 | 67.5 |
| 2 0 −3 | 3.1874 | 27.97 | 2 | 197.4 | 12.8 | 36.7 | 14.1 |
| 1 −3 3 | 3.1687 | 28.14 | 2 | 132.1 | 5.7 | 28.4 | 8.3 |
| 0 3 −3 | 3.1620 | 28.20 | 2 | 314.4 | 32.0 | 38.9 | 15.6 |
| 1 −3 0 | 3.1578 | 28.24 | 2 | 257.4 | 21.4 | 54.7 | 30.7 |
| 3 0 0 | 3.1565 | 28.25 | 2 | 265.4 | 22.7 | 44.1 | 19.9 |
| 0 0 3 | 3.1217 | 28.57 | 2 | 501.7 | 79.1 | 59.8 | 35.9 |
| −3 1 2 | 3.1086 | 28.69 | 2 | 252.7 | 19.9 | 45.8 | 20.9 |
| 2 2 −2 | 3.0935 | 28.84 | 2 | 408.0 | 51.3 | 46.2 | 21.1 |
| 3 −3 1 | 3.0044 | 29.71 | 2 | 191.7 | 10.6 | 30.3 | 8.5 |
| 1 3 −2 | 2.9306 | 30.48 | 2 | 154.1 | 6.5 | 16.0 | 2.3 |
| 3 −3 0 | 2.9167 | 30.63 | 2 | 287.7 | 22.4 | 38.1 | 12.7 |
| 2 −2 3 | 2.9047 | 30.76 | 2 | 130.4 | 4.6 | 31.0 | 8.4 |
| 2 −3 3 | 2.8692 | 31.15 | 2 | 49.4 | 0.6 | 28.3 | 6.8 |
| −2 2 2 | 2.8621 | 31.23 | 2 | 185.3 | 8.9 | 9.6 | 0.8 |
| 1 3 −3 | 2.8543 | 31.31 | 2 | 243.0 | 15.2 | 41.2 | 14.4 |
| 3 1 −1 | 2.8507 | 31.35 | 2 | 248.3 | 15.9 | 41.7 | 14.6 |
| 0 3 0 | 2.8272 | 31.62 | 2 | 301.2 | 22.9 | 48.3 | 19.4 |
| 3 −3 2 | 2.8081 | 31.84 | 2 | 337.5 | 28.4 | 38.6 | 12.2 |
| 1 2 −4 | 2.8047 | 31.88 | 2 | 166.1 | 6.9 | 13.5 | 1.5 |
| 1 1 2 | 2.8028 | 31.90 | 2 | 239.1 | 14.2 | 35.3 | 10.2 |
| 3 0 −3 | 2.7758 | 32.22 | 2 | 277.2 | 18.7 | 51.1 | 20.9 |
| 1 1 −4 | 2.7715 | 32.27 | 2 | 244.6 | 14.5 | 35.9 | 10.3 |
| −1 1 3 | 2.7334 | 32.74 | 2 | 71.9 | 1.2 | 38.9 | 11.8 |
| 1 −4 2 | 2.7323 | 32.75 | 2 | 117.7 | 3.2 | 31.6 | 7.8 |
| 2 −4 2 | 2.7145 | 32.97 | 2 | 295.1 | 20.1 | 23.4 | 4.2 |
| 3 1 −3 | 2.7008 | 33.14 | 2 | 167.6 | 6.4 | 39.2 | 11.7 |
| −4 1 1 | 2.6975 | 33.18 | 2 | 128.0 | 3.7 | 40.2 | 12.3 |
| 4 −2 0 | 2.6909 | 33.27 | 2 | 317.7 | 22.9 | 7.4 | 0.4 |
| 1 2 1 | 2.6856 | 33.34 | 2 | 358.8 | 29.0 | 28.2 | 6.0 |
| 1 −4 3 | 2.6506 | 33.79 | 2 | 201.2 | 8.9 | 32.6 | 7.8 |
| 2 1 −4 | 2.6435 | 33.88 | 2 | 336.4 | 24.6 | 27.6 | 5.6 |
| 4 −1 0 | 2.6319 | 34.04 | 2 | 192.9 | 8.0 | 42.6 | 13.1 |
| −1 3 1 | 2.6160 | 34.25 | 2 | 93.1 | 1.8 | 36.2 | 9.4 |
| −3 3 1 | 2.6071 | 34.37 | 2 | 285.9 | 17.3 | 10.9 | 0.8 |
| 1 −4 1 | 2.5961 | 34.52 | 2 | 235.0 | 11.5 | 32.2 | 7.3 |
| −3 1 3 | 2.5796 | 34.75 | 2 | 103.4 | 2.2 | 32.5 | 7.4 |
| 2 −4 3 | 2.5630 | 34.98 | 2 | 158.7 | 5.1 | 37.7 | 9.8 |
| −4 1 2 | 2.5541 | 35.11 | 2 | 236.5 | 11.3 | 32.7 | 7.3 |
| 4 −2 1 | 2.5511 | 35.15 | 2 | 140.4 | 4.0 | 37.3 | 9.5 |
| 4 0 −1 | 2.5213 | 35.58 | 2 | 107.1 | 2.2 | 37.5 | 9.4 |
| 3 −3 3 | 2.4569 | 36.54 | 2 | 263.2 | 12.8 | 21.9 | 3.1 |
| 2 3 −3 | 2.4414 | 36.78 | 2 | 88.8 | 1.4 | 36.5 | 8.4 |
| 3 2 −2 | 2.4400 | 36.81 | 2 | 106.9 | 2.1 | 35.5 | 7.9 |
| 2 3 −2 | 2.4282 | 36.99 | 2 | 65.1 | 0.8 | 31.9 | 6.3 |
| 3 2 −3 | 2.4098 | 37.28 | 2 | 99.1 | 1.7 | 37.9 | 8.8 |
| 4 −1 1 | 2.3966 | 37.50 | 2 | 193.3 | 6.5 | 11.0 | 0.7 |
| 3 1 −4 | 2.3681 | 37.97 | 2 | 118.9 | 2.4 | 41.9 | 10.4 |
| 4 0 0 | 2.3674 | 37.98 | 2 | 113.5 | 2.2 | 34.0 | 6.8 |
| 0 3 1 | 2.3631 | 38.05 | 2 | 30.7 | 0.2 | 33.5 | 6.6 |
| 3 0 −4 | 2.3237 | 38.72 | 2 | 39.3 | 0.3 | 41.5 | 9.8 |
| 2 −2 4 | 2.3173 | 38.83 | 2 | 147.8 | 3.5 | 35.4 | 7.1 |
| 2 1 2 | 2.3002 | 39.13 | 2 | 142.2 | 3.2 | 33.8 | 6.4 |
| 1 4 −3 | 2.2973 | 39.18 | 2 | 42.5 | 0.3 | 39.4 | 8.7 |
| −2 2 3 | 2.2870 | 39.37 | 2 | 211.6 | 7.0 | 12.1 | 0.8 |
| 4 1 −2 | 2.2794 | 39.50 | 2 | 39.2 | 0.2 | 43.2 | 10.3 |
| 1 2 −5 | 2.2749 | 39.58 | 2 | 121.0 | 2.3 | 38.8 | 8.2 |
| 3 0 2 | 2.2659 | 39.75 | 2 | 204.3 | 6.4 | 15.6 | 1.3 |
| 0 3 −5 | 2.2513 | 40.02 | 2 | 236.8 | 8.5 | 26.1 | 3.7 |
| 2 2 −5 | 2.1822 | 41.34 | 2 | 206.0 | 6.0 | 45.6 | 10.5 |
| 5 −2 0 | 2.1592 | 41.80 | 2 | 29.5 | 0.1 | 38.3 | 7.3 |
| 2 −5 1 | 2.0900 | 43.25 | 2 | 138.1 | 2.4 | 42.5 | 8.5 |
| 2 −5 4 | 2.0588 | 43.94 | 2 | 170.8 | 3.6 | 41.4 | 7.8 |
| 0 5 −3 | 2.0529 | 44.08 | 2 | 97.1 | 1.1 | 45.0 | 9.2 |
| 5 −2 1 | 2.0490 | 44.16 | 2 | 149.8 | 2.7 | 48.1 | 10.5 |
| 5 0 −2 | 2.0283 | 44.64 | 2 | 91.5 | 1.0 | 43.8 | 8.5 |
| 0 3 2 | 1.9770 | 45.86 | 2 | 108.1 | 1.3 | 40.3 | 6.9 |
| 2 4 −2 | 1.9518 | 46.49 | 2 | 258.9 | 7.2 | 65.7 | 17.8 |
| 3 0 −5 | 1.9484 | 46.58 | 2 | 128.2 | 1.8 | 43.2 | 7.7 |
| 3 −5 4 | 1.9453 | 46.65 | 2 | 116.2 | 1.4 | 43.8 | 7.9 |
| 5 −3 2 | 1.9395 | 46.80 | 2 | 173.3 | 3.2 | 48.4 | 9.6 |
| 3 −5 0 | 1.9316 | 47.00 | 2 | 83.2 | 0.7 | 39.6 | 6.4 |
| 4 2 −4 | 1.9290 | 47.07 | 2 | 311.3 | 10.2 | 72.0 | 21.0 |
| 1 −5 5 | 1.9256 | 47.16 | 2 | 174.8 | 3.2 | 50.1 | 10.1 |
| 5 −1 1 | 1.9223 | 47.25 | 2 | 160.5 | 2.7 | 56.4 | 12.8 |
| 2 −5 0 | 1.9167 | 47.39 | 2 | 221.6 | 5.1 | 59.0 | 13.9 |
| 2 −2 5 | 1.9010 | 47.81 | 2 | 280.3 | 8.0 | 80.9 | 25.8 |
| −5 2 3 | 1.8890 | 48.13 | 2 | 216.7 | 4.7 | 49.5 | 9.6 |
| 4 2 −1 | 1.8883 | 48.15 | 2 | 264.1 | 6.9 | 57.5 | 12.9 |
| 2 4 −5 | 1.8802 | 48.37 | 2 | 209.6 | 4.3 | 42.9 | 7.1 |
| −2 2 4 | 1.8794 | 48.39 | 2 | 345.9 | 11.8 | 74.7 | 21.6 |
| 2 −5 5 | 1.8770 | 48.46 | 2 | 181.3 | 3.2 | 50.3 | 9.8 |
| 5 −2 2 | 1.8743 | 48.53 | 2 | 162.9 | 2.6 | 53.7 | 11.1 |
| 1 5 −4 | 1.8740 | 48.54 | 2 | 268.4 | 7.0 | 27.7 | 3.0 |
| 0 0 5 | 1.8730 | 48.57 | 2 | 175.9 | 3.0 | 50.6 | 9.8 |
| 0 5 −1 | 1.8635 | 48.83 | 2 | 147.0 | 2.1 | 43.3 | 7.1 |
| 5 1 −2 | 1.8616 | 48.89 | 2 | 278.9 | 7.5 | 31.8 | 3.8 |
| −5 4 1 | 1.8606 | 48.91 | 2 | 121.4 | 1.4 | 46.9 | 8.3 |
| 4 0 2 | 1.8598 | 48.93 | 2 | 253.1 | 6.2 | 58.8 | 13.1 |
| 0 4 −6 | 1.8495 | 49.23 | 2 | 192.8 | 3.5 | 52.5 | 10.3 |
| 5 0 −4 | 1.8301 | 49.78 | 2 | 115.7 | 1.2 | 43.6 | 7.0 |
| 1 2 3 | 1.8170 | 50.17 | 2 | 227.6 | 4.7 | 59.8 | 13.0 |
| 3 −6 3 | 1.8097 | 50.38 | 2 | 213.9 | 4.1 | 47.7 | 8.2 |
| 1 5 −2 | 1.8075 | 50.45 | 2 | 127.6 | 1.5 | 41.9 | 6.3 |
| −1 3 3 | 1.8072 | 50.46 | 2 | 110.7 | 1.1 | 48.9 | 8.6 |
| 5 −5 1 | 1.8029 | 50.59 | 2 | 290.3 | 7.5 | 43.6 | 6.8 |
| 2 −6 2 | 1.7990 | 50.71 | 2 | 165.2 | 2.4 | 46.0 | 7.5 |
| 2 1 −6 | 1.7954 | 50.81 | 2 | 221.5 | 4.3 | 59.1 | 12.4 |
| 6 −3 0 | 1.7939 | 50.86 | 2 | 234.0 | 4.8 | 49.6 | 8.8 |
| 5 −5 2 | 1.7915 | 50.93 | 2 | 308.2 | 8.3 | 63.6 | 14.3 |
| 3 −3 5 | 1.7910 | 50.95 | 2 | 301.8 | 8.0 | 70.9 | 17.8 |
| −3 1 5 | 1.7894 | 50.99 | 2 | 118.1 | 1.2 | 48.9 | 8.5 |
| −6 2 2 | 1.7735 | 51.49 | 2 | 236.0 | 4.8 | 46.5 | 7.5 |
| 1 3 2 | 1.7699 | 51.60 | 2 | 178.9 | 2.7 | 42.3 | 6.2 |
| −1 4 2 | 1.7449 | 52.39 | 2 | 210.3 | 3.6 | 52.5 | 9.3 |
| 3 1 −6 | 1.7429 | 52.46 | 2 | 176.1 | 2.5 | 50.2 | 8.5 |
| 4 2 0 | 1.7409 | 52.52 | 2 | 255.7 | 5.3 | 47.1 | 7.5 |
| 2 4 −6 | 1.7270 | 52.98 | 2 | 286.8 | 6.6 | 54.6 | 9.9 |
| −4 1 5 | 1.7208 | 53.18 | 2 | 215.7 | 3.7 | 45.2 | 6.7 |
| 0 6 −4 | 1.7092 | 53.57 | 2 | 224.8 | 3.9 | 46.1 | 6.9 |
| 6 0 −2 | 1.6916 | 54.18 | 2 | 275.3 | 5.8 | 45.7 | 6.7 |
| 3 −6 5 | 1.6523 | 55.58 | 2 | 211.1 | 3.2 | 56.8 | 9.9 |
| −5 5 1 | 1.6480 | 55.73 | 2 | 222.3 | 3.5 | 48.6 | 7.3 |
| 4 −4 5 | 1.6376 | 56.12 | 2 | 135.9 | 1.3 | 67.5 | 13.8 |
| 5 −5 4 | 1.6058 | 57.33 | 2 | 274.5 | 5.0 | 56.8 | 9.5 |

### Limits

As a test, six supercells were drawn from the harmonic phonons' own distribution of displacements, with zero-point motion. This is the rms force that the harmonic constants miss in them, as a share of the whole, at the first of 100, 300 and 600 K where it passes 40%. A large share need not shift an element's mean frequency much.

| T (K) | All atoms of S217 | H | Sc | Fe | Co | Ga | Cs |
| --- | --- | --- | --- | --- | --- | --- | --- |
| 100 | 39% | 38% | 48% | 37% | 39% | 40% | 42% |
| 300 | 53% | 46% | 51% | 43% | 36% | 60% | 81% |

Texture, absorption, anomalous scattering and diffuse scattering are left out. No thermal expansion could be calculated for S217, so its cell is the static one, and a warm sample's lines would shift. The neutron pattern is the nuclei's alone, with no magnetic lines. In S217 53% of the rms force at 300 K isn't harmonic, so its values at that temperature and above are rough. For Sc in S217 48% of the rms force isn't harmonic at 100 K, so that element's motion is rough from there. No separate long-range electric term is added to the phonons, so the splitting of longitudinal from transverse optical modes is missing at Γ and rough near it. Ordinary hydrogen gives neutrons a large incoherent background, and the deuteride's strengths would differ. Fluorescence from Co and Fe would raise the background at this wavelength (copper Kα₁).
